# Simulated properties of Cs3K4Hg9Au2Cl27, polymorph S13

The nominal charges in Cs3K4Hg9Au2Cl27 are Cs +1, K +1, Hg +2, Au +1 and Cl -1. A structure search gave the polymorphs and their orderings their names. “The learned potential” is the interatomic potential of that search. These logs supplement a report on the compound, whose other calculations supply the inputs that aren't derived here.

S13, an ordered state, as relaxed in r²SCAN+rVV10 with no U, in fractional coordinates:
P1; a 9.293, b 9.431, c 15.599, α 102.7, β 97.2, γ 94.3
Cs 0.721 0.138 0.160
Cs 0.138 0.367 0.772
Cs 0.449 0.267 0.479
K 0.909 0.573 0.060
K 0.573 0.725 0.310
K 0.018 0.951 0.920
K 0.242 0.801 0.626
Hg 0.220 0.957 0.193
Hg 0.393 0.691 0.018
Hg 0.685 0.175 0.725
Hg 0.287 0.342 0.112
Hg 0.881 0.001 0.526
Hg 0.074 0.649 0.336
Hg 0.966 0.395 0.482
Hg 0.461 0.087 0.897
Hg 0.768 0.649 0.667
Au 0.630 0.595 0.835
Au 0.051 0.129 0.326
Cl 0.916 0.693 0.503
Cl 0.352 0.027 0.045
Cl 0.182 0.335 0.313
Cl 0.755 0.294 0.381
Cl 0.984 0.914 0.107
Cl 0.455 0.253 0.702
Cl 0.451 0.020 0.282
Cl 0.803 0.442 0.858
Cl 0.295 0.752 0.424
Cl 0.449 0.741 0.822
Cl 0.856 0.538 0.247
Cl 0.810 0.338 0.618
Cl 0.538 0.636 0.587
Cl 0.626 0.960 0.503
Cl 0.046 0.278 0.037
Cl 0.130 0.081 0.562
Cl 0.500 0.398 0.218
Cl 0.004 0.699 0.746
Cl 0.236 0.657 0.179
Cl 0.876 0.029 0.733
Cl 0.421 0.382 0.966
Cl 0.151 0.658 0.947
Cl 0.234 0.033 0.803
Cl 0.911 0.923 0.333
Cl 0.716 0.104 0.937
Cl 0.194 0.465 0.571
Cl 0.627 0.749 0.100
Cs has 9 or 10 Cl at 3.36–4.03 Å (uncounted ones from 4.07); K has 7 or 8 Cl at 3.04–3.58 Å; Hg has 2 to 4 Cl at 2.32–2.82 Å (uncounted ones from 2.81); Au has 2 Cl at 2.27–2.29 Å.
By those neighbours, the Cs polyhedra share corners, edges and faces with one another and form chains; the K polyhedra share corners and edges with one another and form a three-dimensional network; the Hg polyhedra share corners with one another and form isolated groups; no two Au share an anion. All the bonds between cations and anions together form a three-dimensional network.

A calculation below may use another cell or other axes, or relax the structure again.

## Thermal expansion and heat capacity of polymorph S13

The phonons here are calculated in the learned interatomic potential that was used for the structure search.

A harmonic crystal doesn't expand. A real one does because its frequencies change with strain, so that straining it can lower the phonons' free energy at the cost of some elastic energy. Two routes are taken. The first expands to first order about the static structure, which gives every direction. The second finds the least of the free energy over several volumes, which also gives the bulk modulus against temperature, but it keeps the static shape of the cell at each volume. Neither includes the change of frequency that the phonons' own amplitudes bring.

### Polymorph S13

The structure (P1, 45 atoms) was taken from DFT and relaxed again in the learned potential, since phonons need a structure at rest in the forces that are used. Its volume went from 29.236 to 29.271 Å³ per atom, a change of 0.1%, and the furthest that an atom moved within the cell was 0.155 Å. The conventional cell is then a = 9.267, b = 9.443 and c = 15.698 Å, with α = 103.2°, β = 98.1° and γ = 93.8°.

The force constants come from moving each of the 45 atoms of the primitive cell by ±0.02 Å along three axes, in a supercell of 225 atoms whose shortest repeat is 20.1 Å. On a mesh of 8×8×6 wave vectors, which avoids Γ, the frequencies reach 11.32 THz and average 3.70 THz. The lowest is 0.07 THz, so none is imaginary.

The mesh's modes are spread as follows, per atom of the crystal. Each mode is divided among the elements by their shares of its kinetic energy.

| Frequency (THz) | All | Cl | K | Cs | Au | Hg |
| --- | --- | --- | --- | --- | --- | --- |
| 0.00 to 0.38 | 0.0338 | 0.0085 | 0.0009 | 0.0025 | 0.0041 | 0.0178 |
| 0.38 to 0.75 | 0.1896 | 0.0434 | 0.0039 | 0.0213 | 0.0276 | 0.0934 |
| 0.75 to 1.13 | 0.3029 | 0.0607 | 0.0078 | 0.0305 | 0.0318 | 0.1722 |
| 1.13 to 1.51 | 0.2868 | 0.0721 | 0.0156 | 0.0497 | 0.0251 | 0.1244 |
| 1.51 to 1.89 | 0.2251 | 0.0884 | 0.0230 | 0.0380 | 0.0139 | 0.0617 |
| 1.89 to 2.26 | 0.2080 | 0.1066 | 0.0313 | 0.0224 | 0.0059 | 0.0417 |
| 2.26 to 2.64 | 0.1940 | 0.1270 | 0.0390 | 0.0092 | 0.0030 | 0.0158 |
| 2.64 to 3.02 | 0.1999 | 0.1452 | 0.0341 | 0.0087 | 0.0029 | 0.0090 |
| 3.02 to 3.40 | 0.1817 | 0.1397 | 0.0263 | 0.0073 | 0.0025 | 0.0059 |
| 3.40 to 3.77 | 0.1529 | 0.1276 | 0.0156 | 0.0045 | 0.0017 | 0.0036 |
| 3.77 to 4.15 | 0.1612 | 0.1382 | 0.0145 | 0.0034 | 0.0026 | 0.0025 |
| 4.15 to 4.53 | 0.1149 | 0.0981 | 0.0132 | 0.0011 | 0.0004 | 0.0020 |
| 4.53 to 4.90 | 0.1211 | 0.0971 | 0.0214 | 0.0009 | 0.0003 | 0.0014 |
| 4.90 to 5.28 | 0.0817 | 0.0658 | 0.0146 | 0.0004 | 0.0002 | 0.0007 |
| 5.28 to 5.66 | 0.0575 | 0.0512 | 0.0054 | 0.0002 | 0.0001 | 0.0006 |
| 8.30 to 8.68 | 0.0170 | 0.0169 | 0.0000 | 0.0000 | 0.0000 | 0.0001 |
| 8.68 to 9.05 | 0.0274 | 0.0273 | 0.0000 | 0.0000 | 0.0000 | 0.0001 |
| 9.05 to 9.43 | 0.1111 | 0.1105 | 0.0001 | 0.0000 | 0.0002 | 0.0004 |
| 9.43 to 9.81 | 0.0667 | 0.0659 | 0.0000 | 0.0000 | 0.0004 | 0.0003 |
| 9.81 to 10.19 | 0.0309 | 0.0287 | 0.0000 | 0.0000 | 0.0002 | 0.0020 |
| 10.19 to 10.56 | 0.0802 | 0.0619 | 0.0000 | 0.0000 | 0.0047 | 0.0135 |
| 10.56 to 10.94 | 0.0954 | 0.0729 | 0.0000 | 0.0000 | 0.0056 | 0.0169 |
| 10.94 to 11.32 | 0.0602 | 0.0461 | 0.0000 | 0.0000 | 0.0000 | 0.0140 |

#### Heat capacity and entropy

With x = hν/kT, a mode adds k·x²eˣ/(eˣ − 1)² to the heat capacity, k[x/(eˣ − 1) − ln(1 − e⁻ˣ)] to the entropy, and hν/2 + kT ln(1 − e⁻ˣ) to the free energy. These are averaged over the mesh, and given per atom. The mean square frequency is 23.09 THz², which corresponds to a Debye temperature of (h/k)·√(5⟨ν²⟩/3) = 298 K.

| T (K) | Free energy (meV) | Energy (meV) | Entropy (k) | Cv (k) | Cv (J/(g K)) |
| --- | --- | --- | --- | --- | --- |
| 0 | 22.93 | 22.93 | 0.0000 | 0.0000 | 0.0000 |
| 30 | 22.21 | 24.12 | 0.7416 | 1.0524 | 0.1061 |
| 40 | 21.42 | 25.17 | 1.0889 | 1.3652 | 0.1376 |
| 50 | 20.33 | 26.46 | 1.4212 | 1.6116 | 0.1625 |
| 75 | 16.45 | 30.42 | 2.1603 | 2.0242 | 0.2041 |
| 100 | 11.11 | 35.07 | 2.7800 | 2.2787 | 0.2297 |
| 125 | 4.54 | 40.18 | 3.3082 | 2.4517 | 0.2471 |
| 150 | −3.09 | 45.60 | 3.7666 | 2.5740 | 0.2595 |
| 200 | −21.03 | 57.05 | 4.5303 | 2.7272 | 0.2749 |
| 250 | −41.92 | 69.00 | 5.1490 | 2.8132 | 0.2836 |
| 300 | −65.26 | 81.24 | 5.6669 | 2.8651 | 0.2888 |
| 350 | −90.65 | 93.67 | 6.1112 | 2.8983 | 0.2922 |
| 400 | −117.84 | 106.21 | 6.4998 | 2.9208 | 0.2944 |
| 450 | −146.60 | 118.83 | 6.8448 | 2.9366 | 0.2960 |
| 500 | −176.77 | 131.51 | 7.1548 | 2.9482 | 0.2972 |
| 600 | −240.82 | 156.98 | 7.6938 | 2.9635 | 0.2987 |
| 700 | −309.14 | 182.56 | 8.1514 | 2.9729 | 0.2997 |
| 800 | −381.13 | 208.21 | 8.5488 | 2.9790 | 0.3003 |
| 900 | −456.34 | 233.90 | 8.8999 | 2.9833 | 0.3007 |
| 1000 | −534.41 | 259.62 | 9.2144 | 2.9864 | 0.3010 |

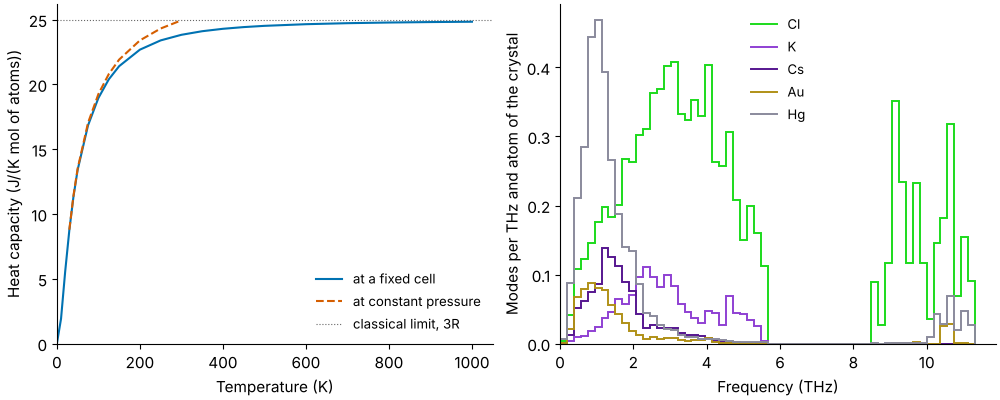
The lattice's heat capacity in S13 (left), and the density of the phonons from which it comes, divided among the elements by their shares of each mode's kinetic energy (right). The curve at constant pressure ends before the strain from warming passes 1.7% in the mean or 3% in one direction.

#### Stiffness

The cell was strained by ±0.6% in each of the six Voigt directions, with shears as engineering strains, and its atoms were relaxed each time. x, y and z are the Cartesian axes in which the conventional cell's unit vectors are a = (1.000, 0.000, −0.001), b = (−0.067, 0.998, 0.000), c = (−0.140, −0.238, 0.961). Stresses are in GPa, and positive in tension.

| Strain | xx | yy | zz | yz | xz | xy | Energy (meV/atom) | Largest shift (Å) |
| --- | --- | --- | --- | --- | --- | --- | --- | --- |
| +xx | 0.158 | 0.069 | 0.063 | 0.004 | 0.018 | −0.007 | 0.089 | 0.028 |
| −xx | −0.167 | −0.074 | −0.067 | −0.003 | −0.019 | 0.006 | 0.092 | 0.031 |
| +yy | 0.069 | 0.135 | 0.057 | 0.007 | −0.010 | −0.015 | 0.076 | 0.033 |
| −yy | −0.073 | −0.142 | −0.059 | −0.007 | 0.011 | 0.016 | 0.079 | 0.035 |
| +zz | 0.064 | 0.056 | 0.132 | 0.008 | 0.004 | 0.005 | 0.074 | 0.032 |
| −zz | −0.066 | −0.058 | −0.141 | −0.007 | −0.003 | −0.007 | 0.076 | 0.026 |
| +yz | 0.003 | 0.007 | 0.007 | 0.024 | 0.003 | 0.000 | 0.015 | 0.014 |
| −yz | −0.004 | −0.007 | −0.008 | −0.024 | −0.002 | 0.000 | 0.015 | 0.015 |
| +xz | 0.019 | −0.010 | 0.004 | 0.003 | 0.034 | 0.003 | 0.019 | 0.026 |
| −xz | −0.019 | 0.010 | −0.004 | −0.002 | −0.034 | −0.005 | 0.020 | 0.033 |
| +xy | −0.007 | −0.015 | 0.005 | 0.000 | 0.004 | 0.033 | 0.019 | 0.022 |
| −xy | 0.006 | 0.016 | −0.006 | 0.000 | −0.004 | −0.033 | 0.020 | 0.019 |

Each column of the stiffness is the difference between two such stresses over 0.012. So C₁₁ = (0.158 − (−0.167))/0.012 = 27.1 GPa. Making the matrix symmetric and giving it the relaxed structure's symmetry changes no entry by more than 0.1 GPa.

| C (GPa) | xx | yy | zz | yz | xz | xy |
| --- | --- | --- | --- | --- | --- | --- |
| xx | 27.1 | 11.8 | 10.8 | 0.6 | 3.2 | −1.1 |
| yy | 11.8 | 23.1 | 9.6 | 1.2 | −1.7 | −2.6 |
| zz | 10.8 | 9.6 | 22.8 | 1.3 | 0.6 | 1.0 |
| yz | 0.6 | 1.2 | 1.3 | 4.0 | 0.5 | 0.0 |
| xz | 3.2 | −1.7 | 0.6 | 0.5 | 5.7 | 0.7 |
| xy | −1.1 | −2.6 | 1.0 | 0.0 | 0.7 | 5.5 |

Its least eigenvalue is 3.5 GPa, so it resists every strain. Its inverse is the compliance S, and one over the sum of S's upper left nine entries is the static bulk modulus under even pressure, 14.6 GPa.

#### Grüneisen parameters

The force constants were calculated again in each of the twelve strained cells. A mode with eigenvector e and angular frequency ω then has γᵢ = −⟨e|∂D/∂εᵢ|e⟩/(2ω²) = −∂ln ω/∂εᵢ, where D is the dynamical matrix, and its volume parameter is the mean of γ along x, y and z. The optical modes at Γ are these. Modes within 0.005 THz share their mean. No separate long-range electric term is added to the phonons, so the splitting of longitudinal from transverse optical modes is missing at Γ and rough near it.

| Mode | THz | Mostly | γ xx | γ yy | γ zz | γ volume |
| --- | --- | --- | --- | --- | --- | --- |
| 4 | 0.41 | Hg 35% | −3.30 | −0.72 | 3.86 | −0.05 |
| 5 | 0.44 | Hg 62% | 0.83 | 4.74 | 1.01 | 2.19 |
| 6 | 0.50 | Hg 46% | −0.82 | 7.15 | 4.09 | 3.47 |
| 7 | 0.54 | Hg 55% | 2.73 | 2.75 | 1.70 | 2.40 |
| 8 | 0.65 | Hg 53% | 0.99 | 1.97 | 0.44 | 1.13 |
| 9 | 0.70 | Hg 31% | 1.40 | 1.19 | −0.63 | 0.65 |
| 10 | 0.74 | Hg 42% | −3.52 | 3.82 | −2.74 | −0.82 |
| 11 | 0.76 | Hg 66% | 0.73 | 2.14 | −0.46 | 0.80 |
| 12 | 0.77 | Hg 37% | 0.73 | 2.14 | −0.46 | 0.80 |
| 13 | 0.80 | Hg 51% | −3.15 | 2.80 | −2.09 | −0.81 |
| 14 | 0.84 | Hg 66% | 1.64 | 1.72 | 0.18 | 1.18 |
| 15 | 0.85 | Hg 64% | 2.15 | 1.25 | 3.07 | 2.16 |
| 16 | 0.89 | Hg 66% | 1.34 | 2.27 | 0.65 | 1.42 |
| 17 | 0.93 | Hg 64% | 0.65 | 1.73 | −0.54 | 0.61 |
| 18 | 0.97 | Hg 63% | 2.25 | 0.68 | 1.97 | 1.63 |
| 19 | 0.99 | Hg 50% | 0.48 | 0.85 | 0.35 | 0.56 |
| 20 | 1.00 | Hg 61% | 0.31 | 1.42 | −0.10 | 0.54 |
| 21 | 1.02 | Hg 70% | 0.84 | 1.34 | 0.63 | 0.94 |
| 22 | 1.04 | Hg 53% | 0.80 | 1.03 | 0.56 | 0.80 |
| 23 | 1.07 | Hg 65% | 1.07 | 1.89 | 1.14 | 1.37 |
| 24 | 1.11 | Hg 59% | 1.28 | 1.60 | 1.39 | 1.42 |
| 25 | 1.14 | Cs 39% | 2.00 | 1.33 | 1.35 | 1.56 |
| 26 | 1.20 | Hg 36% | 0.48 | 1.05 | 1.02 | 0.85 |
| 27 | 1.21 | Hg 51% | 1.90 | 1.66 | 0.89 | 1.48 |
| 28 | 1.22 | Hg 51% | 1.45 | 2.34 | 0.92 | 1.57 |
| 29 | 1.25 | Hg 50% | 1.46 | 1.72 | 0.87 | 1.35 |
| 30 | 1.27 | Hg 40% | 0.85 | 0.74 | 1.67 | 1.09 |
| 31 | 1.30 | Hg 39% | 0.64 | 1.22 | 0.48 | 0.78 |
| 32 | 1.31 | Hg 42% | 1.33 | 1.83 | 1.12 | 1.43 |
| 33 | 1.34 | Hg 41% | 1.24 | 1.75 | 1.38 | 1.46 |
| 34 | 1.40 | Hg 55% | 2.20 | 0.85 | 1.04 | 1.36 |
| 35 | 1.42 | Cl 32% | 1.15 | 1.22 | 2.28 | 1.55 |
| 36 | 1.47 | Hg 33% | 1.05 | 0.98 | 0.37 | 0.80 |
| 37 | 1.48 | Cl 37% | 1.33 | 0.95 | 1.27 | 1.19 |
| 38 | 1.54 | Cl 36% | 1.65 | 1.16 | 1.01 | 1.27 |
| 39 | 1.56 | Cl 38% | 1.20 | 1.00 | 1.87 | 1.36 |
| 40 | 1.58 | Hg 42% | 1.36 | 2.05 | 1.06 | 1.49 |
| 41 | 1.67 | Hg 41% | 1.55 | 2.25 | 1.44 | 1.74 |
| 42 | 1.72 | Cl 47% | 1.83 | 1.54 | 1.08 | 1.48 |
| 43 | 1.73 | Cl 51% | 1.35 | 1.39 | 1.90 | 1.54 |
| 44 | 1.76 | Cl 42% | 1.44 | 1.20 | 1.06 | 1.23 |
| 45 | 1.80 | Cl 56% | 1.22 | 1.21 | 1.22 | 1.22 |
| 46 | 1.81 | Cl 47% | 1.73 | 0.83 | 1.34 | 1.30 |
| 47 | 1.85 | Cl 37% | 1.41 | 0.84 | 1.02 | 1.09 |
| 48 | 1.90 | Cl 35% | 2.01 | 1.14 | 1.42 | 1.52 |
| 49 | 1.91 | Cl 50% | 2.60 | 0.87 | 1.40 | 1.62 |
| 50 | 1.96 | Cl 50% | 1.36 | 0.87 | 1.58 | 1.27 |
| 51 | 2.05 | Cl 56% | 1.36 | 1.64 | 1.15 | 1.38 |
| 52 | 2.07 | Cl 49% | 1.26 | 1.65 | 1.10 | 1.34 |
| 53 | 2.10 | Cl 45% | 0.82 | 1.26 | 1.47 | 1.18 |
| 54 | 2.17 | Cl 59% | 1.36 | 1.19 | 1.12 | 1.22 |
| 55 | 2.21 | Cl 48% | 2.11 | 0.86 | 0.98 | 1.32 |
| 56 | 2.24 | Cl 67% | 1.89 | 0.94 | 2.37 | 1.73 |
| 57 | 2.30 | Cl 65% | 0.62 | 1.36 | 1.81 | 1.26 |
| 58 | 2.37 | Cl 58% | 1.11 | 1.15 | 0.74 | 1.00 |
| 59 | 2.41 | Cl 55% | 2.46 | 1.36 | 1.76 | 1.86 |
| 60 | 2.42 | Cl 73% | 1.45 | 0.98 | 1.12 | 1.18 |
| 61 | 2.46 | Cl 59% | 1.94 | 0.84 | 1.62 | 1.47 |
| 62 | 2.54 | Cl 48% | 1.21 | 0.94 | 1.27 | 1.14 |
| 63 | 2.56 | Cl 71% | 1.33 | 1.77 | 1.83 | 1.64 |
| 64 | 2.59 | Cl 55% | 1.24 | 1.15 | 1.24 | 1.21 |
| 65 | 2.66 | Cl 80% | 1.34 | 2.14 | 0.92 | 1.46 |
| 66 | 2.69 | Cl 73% | 1.76 | 1.70 | 1.40 | 1.62 |
| 67 | 2.70 | Cl 83% | 1.76 | 1.70 | 1.40 | 1.62 |
| 68 | 2.74 | Cl 81% | 1.58 | 2.01 | 2.10 | 1.90 |
| 69 | 2.76 | Cl 69% | 2.02 | 1.32 | 1.91 | 1.75 |
| 70 | 2.81 | Cl 49% | 1.86 | 1.60 | 2.25 | 1.90 |
| 71 | 2.84 | Cl 80% | 2.23 | 1.68 | 1.60 | 1.83 |
| 72 | 2.88 | Cl 78% | 1.71 | 1.58 | 1.85 | 1.71 |
| 73 | 2.92 | Cl 80% | 1.49 | 1.22 | 1.78 | 1.50 |
| 74 | 2.99 | Cl 64% | 1.24 | 0.42 | 1.63 | 1.09 |
| 75 | 3.00 | Cl 77% | 1.83 | 1.59 | 2.00 | 1.81 |
| 76 | 3.05 | Cl 75% | 1.22 | 1.25 | 1.36 | 1.28 |
| 77 | 3.11 | Cl 77% | 1.47 | 1.10 | 1.35 | 1.30 |
| 78 | 3.13 | Cl 87% | 1.41 | 2.38 | 1.35 | 1.71 |
| 79 | 3.17 | Cl 75% | 1.93 | 1.11 | 1.48 | 1.51 |
| 80 | 3.26 | Cl 68% | 1.44 | 1.55 | 1.87 | 1.62 |
| 81 | 3.29 | Cl 88% | 1.60 | 1.22 | 1.63 | 1.48 |
| 82 | 3.33 | Cl 83% | 1.08 | 1.32 | 1.76 | 1.39 |
| 83 | 3.40 | Cl 78% | 1.30 | 1.15 | 1.38 | 1.28 |
| 84 | 3.49 | Cl 75% | 1.28 | 2.31 | 0.66 | 1.42 |
| 85 | 3.58 | Cl 86% | 1.51 | 1.77 | 1.21 | 1.49 |
| 86 | 3.58 | Cl 83% | 1.15 | 1.51 | 1.89 | 1.52 |
| 87 | 3.60 | Cl 82% | 1.42 | 1.95 | 1.80 | 1.72 |
| 88 | 3.70 | Cl 85% | 0.97 | 1.47 | 1.59 | 1.34 |
| 89 | 3.74 | Cl 88% | 1.16 | 1.34 | 1.32 | 1.28 |
| 90 | 3.78 | Cl 85% | 1.62 | 0.83 | 2.32 | 1.59 |
| 91 | 3.83 | Cl 90% | 0.48 | 1.39 | 1.06 | 0.98 |
| 92 | 3.94 | Cl 81% | 0.88 | 2.13 | 1.36 | 1.46 |
| 93 | 3.97 | Cl 83% | 1.13 | 1.51 | 1.55 | 1.40 |
| 94 | 4.00 | Cl 82% | 0.61 | 1.40 | 1.28 | 1.10 |
| 95 | 4.05 | Cl 89% | 0.85 | 1.32 | 1.15 | 1.11 |
| 96 | 4.10 | Cl 83% | 1.05 | 2.36 | 1.51 | 1.64 |
| 97 | 4.19 | Cl 79% | 1.43 | 1.42 | 1.69 | 1.51 |
| 98 | 4.24 | Cl 74% | 1.05 | 1.25 | 1.54 | 1.28 |
| 99 | 4.33 | Cl 88% | 0.68 | 1.54 | 1.56 | 1.26 |
| 100 | 4.40 | Cl 94% | 0.79 | 1.39 | 1.54 | 1.24 |
| 101 | 4.44 | Cl 85% | 0.72 | 1.96 | 1.22 | 1.30 |
| 102 | 4.52 | Cl 88% | 0.99 | 1.60 | 1.51 | 1.37 |
| 103 | 4.56 | Cl 72% | 0.85 | 1.78 | 1.42 | 1.35 |
| 104 | 4.62 | Cl 80% | 0.82 | 2.21 | 1.66 | 1.57 |
| 105 | 4.67 | Cl 81% | 0.87 | 1.23 | 1.45 | 1.18 |
| 106 | 4.72 | Cl 88% | 0.69 | 1.52 | 0.89 | 1.03 |
| 107 | 4.82 | Cl 82% | 0.94 | 1.40 | 1.79 | 1.37 |
| 108 | 5.01 | Cl 76% | 1.02 | 1.18 | 2.15 | 1.45 |
| 109 | 5.10 | Cl 88% | 0.91 | 1.68 | 0.86 | 1.15 |
| 110 | 5.16 | Cl 93% | 0.78 | 2.09 | 0.48 | 1.12 |
| 111 | 5.26 | Cl 74% | 0.88 | 1.81 | 1.62 | 1.44 |
| 112 | 5.39 | Cl 86% | 0.81 | 1.12 | 1.90 | 1.28 |
| 113 | 5.62 | Cl 94% | 0.73 | 0.77 | 1.35 | 0.95 |
| 114 | 8.65 | Cl 100% | 0.61 | −0.02 | 0.15 | 0.25 |
| 115 | 8.88 | Cl 100% | 0.54 | −0.02 | −0.01 | 0.17 |
| 116 | 9.11 | Cl 100% | 0.79 | −0.26 | 0.34 | 0.29 |
| 117 | 9.15 | Cl 99% | 0.69 | 0.03 | 0.10 | 0.28 |
| 118 | 9.17 | Cl 100% | 0.60 | −0.06 | 0.22 | 0.25 |
| 119 | 9.26 | Cl 100% | 0.42 | −0.09 | −0.09 | 0.08 |
| 120 | 9.35 | Cl 99% | 0.51 | −0.13 | −0.05 | 0.11 |
| 121 | 9.61 | Cl 99% | 0.72 | 0.30 | 0.07 | 0.36 |
| 122 | 9.63 | Cl 99% | 0.62 | −0.05 | 0.33 | 0.30 |
| 123 | 9.78 | Cl 98% | 0.36 | 0.24 | 0.07 | 0.22 |
| 124 | 9.96 | Cl 99% | 0.38 | 0.20 | −0.01 | 0.19 |
| 125 | 10.20 | Cl 78% | 0.57 | 0.15 | 0.11 | 0.28 |
| 126 | 10.22 | Cl 77% | 0.67 | 0.02 | 0.20 | 0.29 |
| 127 | 10.41 | Cl 78% | 0.69 | 0.09 | 0.08 | 0.29 |
| 128 | 10.48 | Cl 77% | 0.43 | 0.06 | 0.13 | 0.21 |
| 129 | 10.57 | Cl 76% | 0.61 | −0.22 | 0.26 | 0.22 |
| 130 | 10.63 | Cl 76% | 0.32 | 0.20 | 0.10 | 0.21 |
| 131 | 10.68 | Cl 77% | 0.49 | −0.05 | 0.25 | 0.23 |
| 132 | 10.75 | Cl 76% | 0.46 | 0.03 | 0.04 | 0.18 |
| 133 | 10.93 | Cl 78% | 0.80 | 0.17 | 0.13 | 0.36 |
| 134 | 10.96 | Cl 76% | 0.50 | −0.17 | 0.02 | 0.12 |
| 135 | 11.18 | Cl 76% | 0.72 | −0.10 | 0.44 | 0.35 |

Over the whole mesh, with the branches numbered by frequency at each wave vector:

| Branch | Range (THz) | Mean γ | Its standard deviation | Heat capacity at 300 K (k) | Mostly |
| --- | --- | --- | --- | --- | --- |
| 1 | 0.07 to 0.38 | 0.88 | 2.15 | 0.979 | Hg 54% |
| 2 | 0.12 to 0.44 | 0.99 | 1.28 | 1.000 | Hg 49% |
| 3 | 0.20 to 0.51 | 1.62 | 1.11 | 1.000 | Hg 44% |
| 4 | 0.35 to 0.56 | 1.34 | 0.92 | 1.000 | Hg 46% |
| 5 | 0.43 to 0.60 | 1.49 | 0.92 | 0.999 | Hg 49% |
| 6 | 0.47 to 0.66 | 1.53 | 1.01 | 0.999 | Hg 50% |
| 7 | 0.51 to 0.68 | 1.63 | 0.70 | 0.999 | Hg 52% |
| 8 | 0.60 to 0.71 | 1.41 | 0.71 | 0.999 | Hg 49% |
| 9 | 0.65 to 0.74 | 1.58 | 0.55 | 0.999 | Hg 51% |
| 10 | 0.68 to 0.78 | 1.24 | 0.64 | 0.999 | Hg 56% |
| 11 | 0.73 to 0.82 | 0.87 | 0.70 | 0.999 | Hg 56% |
| 12 | 0.76 to 0.83 | 0.55 | 0.87 | 0.999 | Hg 56% |
| 13 | 0.79 to 0.86 | 0.74 | 0.77 | 0.999 | Hg 57% |
| 14 | 0.83 to 0.89 | 1.09 | 0.57 | 0.998 | Hg 59% |
| 15 | 0.84 to 0.92 | 1.19 | 0.41 | 0.998 | Hg 58% |
| 16 | 0.86 to 0.95 | 1.27 | 0.34 | 0.998 | Hg 57% |
| 17 | 0.90 to 0.98 | 1.21 | 0.44 | 0.998 | Hg 56% |
| 18 | 0.94 to 1.00 | 1.00 | 0.48 | 0.998 | Hg 58% |
| 19 | 0.96 to 1.02 | 0.96 | 0.41 | 0.998 | Hg 57% |
| 20 | 1.00 to 1.05 | 0.99 | 0.42 | 0.998 | Hg 57% |
| 21 | 1.02 to 1.07 | 0.98 | 0.41 | 0.998 | Hg 58% |
| 22 | 1.04 to 1.10 | 0.99 | 0.33 | 0.998 | Hg 56% |
| 23 | 1.07 to 1.13 | 1.06 | 0.34 | 0.997 | Hg 56% |
| 24 | 1.10 to 1.16 | 1.10 | 0.32 | 0.997 | Hg 51% |
| 25 | 1.12 to 1.18 | 1.14 | 0.25 | 0.997 | Hg 49% |
| 26 | 1.15 to 1.20 | 1.14 | 0.22 | 0.997 | Hg 48% |
| 27 | 1.19 to 1.23 | 1.28 | 0.22 | 0.997 | Hg 48% |
| 28 | 1.21 to 1.26 | 1.28 | 0.22 | 0.997 | Hg 47% |
| 29 | 1.23 to 1.29 | 1.30 | 0.22 | 0.997 | Hg 45% |
| 30 | 1.25 to 1.31 | 1.26 | 0.20 | 0.996 | Hg 43% |
| 31 | 1.28 to 1.34 | 1.26 | 0.19 | 0.996 | Hg 44% |
| 32 | 1.31 to 1.37 | 1.18 | 0.21 | 0.996 | Hg 41% |
| 33 | 1.34 to 1.41 | 1.19 | 0.17 | 0.996 | Hg 41% |
| 34 | 1.38 to 1.44 | 1.27 | 0.19 | 0.996 | Hg 42% |
| 35 | 1.41 to 1.47 | 1.36 | 0.21 | 0.996 | Hg 39% |
| 36 | 1.43 to 1.51 | 1.43 | 0.21 | 0.995 | Hg 37% |
| 37 | 1.46 to 1.55 | 1.41 | 0.19 | 0.995 | Hg 32% |
| 38 | 1.49 to 1.59 | 1.49 | 0.15 | 0.995 | Hg 33% |
| 39 | 1.54 to 1.61 | 1.47 | 0.18 | 0.995 | Hg 32% |
| 40 | 1.58 to 1.64 | 1.42 | 0.17 | 0.995 | Cl 31% |
| 41 | 1.62 to 1.71 | 1.46 | 0.21 | 0.994 | Cl 35% |
| 42 | 1.66 to 1.73 | 1.31 | 0.16 | 0.994 | Cl 41% |
| 43 | 1.69 to 1.77 | 1.36 | 0.15 | 0.994 | Cl 44% |
| 44 | 1.73 to 1.81 | 1.39 | 0.17 | 0.993 | Cl 48% |
| 45 | 1.76 to 1.84 | 1.44 | 0.15 | 0.993 | Cl 45% |
| 46 | 1.81 to 1.87 | 1.46 | 0.16 | 0.993 | Cl 47% |
| 47 | 1.83 to 1.92 | 1.33 | 0.17 | 0.993 | Cl 44% |
| 48 | 1.88 to 1.96 | 1.42 | 0.14 | 0.992 | Cl 44% |
| 49 | 1.91 to 1.99 | 1.35 | 0.15 | 0.992 | Cl 43% |
| 50 | 1.95 to 2.03 | 1.38 | 0.19 | 0.992 | Cl 49% |
| 51 | 1.99 to 2.06 | 1.40 | 0.17 | 0.991 | Cl 50% |
| 52 | 2.04 to 2.10 | 1.32 | 0.18 | 0.991 | Cl 52% |
| 53 | 2.07 to 2.16 | 1.29 | 0.19 | 0.991 | Cl 52% |
| 54 | 2.11 to 2.19 | 1.24 | 0.15 | 0.990 | Cl 55% |
| 55 | 2.14 to 2.25 | 1.36 | 0.20 | 0.990 | Cl 57% |
| 56 | 2.17 to 2.29 | 1.42 | 0.22 | 0.989 | Cl 59% |
| 57 | 2.24 to 2.31 | 1.36 | 0.23 | 0.989 | Cl 66% |
| 58 | 2.28 to 2.37 | 1.44 | 0.25 | 0.989 | Cl 62% |
| 59 | 2.30 to 2.41 | 1.48 | 0.17 | 0.988 | Cl 58% |
| 60 | 2.36 to 2.46 | 1.54 | 0.20 | 0.988 | Cl 65% |
| 61 | 2.40 to 2.52 | 1.43 | 0.18 | 0.987 | Cl 66% |
| 62 | 2.46 to 2.54 | 1.41 | 0.20 | 0.987 | Cl 67% |
| 63 | 2.49 to 2.59 | 1.50 | 0.18 | 0.986 | Cl 67% |
| 64 | 2.56 to 2.62 | 1.50 | 0.17 | 0.986 | Cl 69% |
| 65 | 2.60 to 2.67 | 1.48 | 0.20 | 0.985 | Cl 70% |
| 66 | 2.64 to 2.70 | 1.48 | 0.17 | 0.985 | Cl 71% |
| 67 | 2.68 to 2.74 | 1.52 | 0.13 | 0.984 | Cl 72% |
| 68 | 2.72 to 2.78 | 1.55 | 0.15 | 0.984 | Cl 74% |
| 69 | 2.76 to 2.84 | 1.58 | 0.15 | 0.983 | Cl 74% |
| 70 | 2.79 to 2.89 | 1.58 | 0.18 | 0.983 | Cl 71% |
| 71 | 2.83 to 2.96 | 1.55 | 0.20 | 0.982 | Cl 70% |
| 72 | 2.87 to 2.99 | 1.58 | 0.19 | 0.982 | Cl 73% |
| 73 | 2.92 to 3.01 | 1.47 | 0.20 | 0.981 | Cl 75% |
| 74 | 2.98 to 3.05 | 1.42 | 0.18 | 0.981 | Cl 73% |
| 75 | 2.99 to 3.08 | 1.41 | 0.14 | 0.980 | Cl 76% |
| 76 | 3.04 to 3.12 | 1.45 | 0.12 | 0.980 | Cl 76% |
| 77 | 3.08 to 3.19 | 1.51 | 0.11 | 0.979 | Cl 76% |
| 78 | 3.12 to 3.23 | 1.54 | 0.17 | 0.979 | Cl 75% |
| 79 | 3.17 to 3.27 | 1.58 | 0.17 | 0.978 | Cl 74% |
| 80 | 3.22 to 3.30 | 1.49 | 0.12 | 0.978 | Cl 80% |
| 81 | 3.26 to 3.35 | 1.42 | 0.11 | 0.977 | Cl 80% |
| 82 | 3.30 to 3.41 | 1.32 | 0.12 | 0.976 | Cl 79% |
| 83 | 3.38 to 3.47 | 1.39 | 0.11 | 0.975 | Cl 82% |
| 84 | 3.45 to 3.54 | 1.37 | 0.11 | 0.974 | Cl 83% |
| 85 | 3.51 to 3.59 | 1.42 | 0.12 | 0.974 | Cl 81% |
| 86 | 3.54 to 3.62 | 1.47 | 0.15 | 0.973 | Cl 82% |
| 87 | 3.59 to 3.68 | 1.46 | 0.16 | 0.972 | Cl 83% |
| 88 | 3.67 to 3.74 | 1.38 | 0.14 | 0.971 | Cl 87% |
| 89 | 3.72 to 3.79 | 1.43 | 0.12 | 0.970 | Cl 87% |
| 90 | 3.77 to 3.84 | 1.41 | 0.12 | 0.970 | Cl 88% |
| 91 | 3.83 to 3.90 | 1.33 | 0.12 | 0.969 | Cl 87% |
| 92 | 3.87 to 3.97 | 1.34 | 0.12 | 0.968 | Cl 83% |
| 93 | 3.94 to 4.01 | 1.37 | 0.11 | 0.967 | Cl 84% |
| 94 | 3.98 to 4.04 | 1.19 | 0.15 | 0.966 | Cl 85% |
| 95 | 4.02 to 4.09 | 1.17 | 0.10 | 0.966 | Cl 87% |
| 96 | 4.07 to 4.14 | 1.37 | 0.15 | 0.965 | Cl 85% |
| 97 | 4.13 to 4.21 | 1.43 | 0.08 | 0.964 | Cl 83% |
| 98 | 4.20 to 4.33 | 1.30 | 0.10 | 0.962 | Cl 80% |
| 99 | 4.27 to 4.35 | 1.29 | 0.09 | 0.961 | Cl 87% |
| 100 | 4.35 to 4.43 | 1.22 | 0.16 | 0.960 | Cl 89% |
| 101 | 4.41 to 4.49 | 1.31 | 0.11 | 0.959 | Cl 88% |
| 102 | 4.50 to 4.57 | 1.37 | 0.07 | 0.957 | Cl 84% |
| 103 | 4.55 to 4.67 | 1.30 | 0.08 | 0.956 | Cl 77% |
| 104 | 4.61 to 4.71 | 1.31 | 0.13 | 0.955 | Cl 80% |
| 105 | 4.65 to 4.77 | 1.32 | 0.11 | 0.954 | Cl 80% |
| 106 | 4.71 to 4.85 | 1.34 | 0.09 | 0.953 | Cl 82% |
| 107 | 4.82 to 4.99 | 1.29 | 0.09 | 0.951 | Cl 79% |
| 108 | 5.00 to 5.08 | 1.43 | 0.05 | 0.948 | Cl 74% |
| 109 | 5.06 to 5.17 | 1.28 | 0.10 | 0.946 | Cl 80% |
| 110 | 5.13 to 5.30 | 1.11 | 0.04 | 0.944 | Cl 92% |
| 111 | 5.23 to 5.38 | 1.28 | 0.16 | 0.942 | Cl 79% |
| 112 | 5.38 to 5.47 | 1.29 | 0.04 | 0.940 | Cl 86% |
| 113 | 5.58 to 5.64 | 0.94 | 0.01 | 0.935 | Cl 95% |
| 114 | 8.62 to 8.69 | 0.25 | 0.01 | 0.854 | Cl 99% |
| 115 | 8.88 to 8.97 | 0.18 | 0.01 | 0.846 | Cl 99% |
| 116 | 9.08 to 9.13 | 0.28 | 0.01 | 0.841 | Cl 100% |
| 117 | 9.11 to 9.16 | 0.31 | 0.02 | 0.839 | Cl 99% |
| 118 | 9.15 to 9.21 | 0.24 | 0.02 | 0.838 | Cl 100% |
| 119 | 9.26 to 9.30 | 0.09 | 0.02 | 0.835 | Cl 100% |
| 120 | 9.33 to 9.36 | 0.11 | 0.01 | 0.833 | Cl 99% |
| 121 | 9.56 to 9.61 | 0.32 | 0.02 | 0.825 | Cl 99% |
| 122 | 9.62 to 9.68 | 0.35 | 0.02 | 0.823 | Cl 99% |
| 123 | 9.77 to 9.80 | 0.20 | 0.01 | 0.819 | Cl 99% |
| 124 | 9.90 to 9.95 | 0.19 | 0.00 | 0.814 | Cl 99% |
| 125 | 10.18 to 10.22 | 0.28 | 0.01 | 0.805 | Cl 78% |
| 126 | 10.21 to 10.25 | 0.29 | 0.01 | 0.804 | Cl 77% |
| 127 | 10.38 to 10.42 | 0.27 | 0.01 | 0.798 | Cl 78% |
| 128 | 10.48 to 10.54 | 0.20 | 0.01 | 0.794 | Cl 77% |
| 129 | 10.58 to 10.64 | 0.23 | 0.01 | 0.791 | Cl 76% |
| 130 | 10.64 to 10.68 | 0.23 | 0.02 | 0.789 | Cl 77% |
| 131 | 10.67 to 10.75 | 0.22 | 0.01 | 0.787 | Cl 77% |
| 132 | 10.74 to 10.77 | 0.16 | 0.02 | 0.786 | Cl 76% |
| 133 | 10.93 to 10.99 | 0.30 | 0.05 | 0.779 | Cl 77% |
| 134 | 10.95 to 11.04 | 0.21 | 0.04 | 0.778 | Cl 76% |
| 135 | 11.18 to 11.32 | 0.34 | 0.01 | 0.770 | Cl 77% |

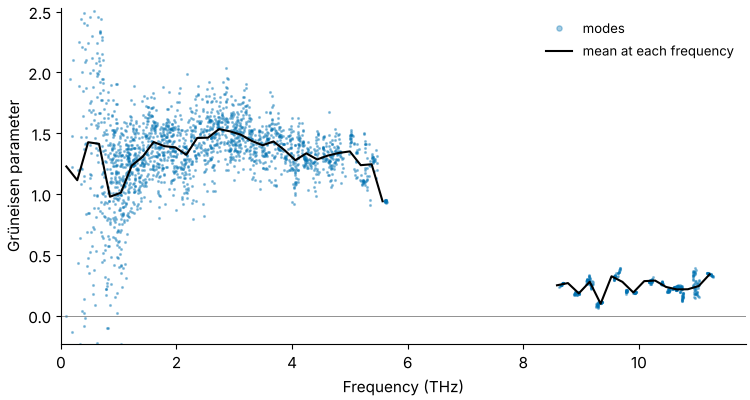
The volume Grüneisen parameters of 2,500 modes of S13 picked at random from the mesh, of which 33 lie outside the plot. A positive one softens as the crystal swells. Modes with a negative one hold 1.2% of the heat capacity at 300 K.

#### Expansion to first order

Warming at a fixed cell builds up a thermal pressure, positive in compression, whose slope with temperature is Σ c·γᵢ/V over the modes, where c is a mode's heat capacity. Letting the cell yield turns that into α = S·Σ c·γ/V. At 300 K, Cv = 2.8651 k per atom and V = 29.271 Å³ per atom, so Cv/V = 1.3514 MPa/K.

| Direction | γ, weighted by heat capacity | Thermal pressure's slope (MPa/K) | α (10⁻⁶/K) |
| --- | --- | --- | --- |
| xx | 1.099 | 1.485 | 15.15 |
| yy | 1.324 | 1.790 | 70.06 |
| zz | 1.108 | 1.497 | 27.94 |
| yz | −0.034 | −0.046 | −45.08 |
| xz | 0.049 | 0.067 | 16.22 |
| xy | 0.182 | 0.246 | 74.54 |

The first three add up to a volume coefficient of 113.1×10⁻⁶/K, and the shears are engineering strains. The tensor's principal values are −11.9, 31.8, 93.2×10⁻⁶/K. Zero-point motion alone swells the static cell by 0.72% in volume. The heat capacity at constant pressure adds T·V·α·C·α, which is 0.1343 k per atom at 300 K.

| T (K) | γ = αBV/Cv | α along a (10⁻⁶/K) | along b | along c | α volume | Volume over the static one (%) | Cp (J/(K mol of atoms)) |
| --- | --- | --- | --- | --- | --- | --- | --- |
| 30 | 1.461 | 0.68 | 41.41 | 14.49 | 49.53 | 0.784 | 8.788 |
| 40 | 1.437 | 3.73 | 46.96 | 20.04 | 63.19 | 0.840 | 11.416 |
| 50 | 1.421 | 5.84 | 51.08 | 24.62 | 73.78 | 0.909 | 13.498 |
| 75 | 1.386 | 8.87 | 57.48 | 32.01 | 90.41 | 1.117 | 17.026 |
| 100 | 1.350 | 10.63 | 60.66 | 35.71 | 99.08 | 1.355 | 19.246 |
| 125 | 1.317 | 11.89 | 62.34 | 37.66 | 104.03 | 1.609 | 20.789 |
| 150 | 1.291 | 12.82 | 63.28 | 38.77 | 107.08 | 1.873 | 21.910 |
| 200 | 1.257 | 14.03 | 64.21 | 39.89 | 110.46 | 2.418 | 23.390 |
| 250 | 1.238 | 14.73 | 64.64 | 40.40 | 112.17 | 2.975 | 24.307 |
| 300 | 1.226 | 15.16 | 64.86 | 40.68 | 113.15 | 3.539 | 24.938 |

Under 30 K the mesh is too coarse for the few modes that count. By 350 K the strain from warming has passed 1.7% in the mean or 3% in one direction, and a theory of first order gives no value.

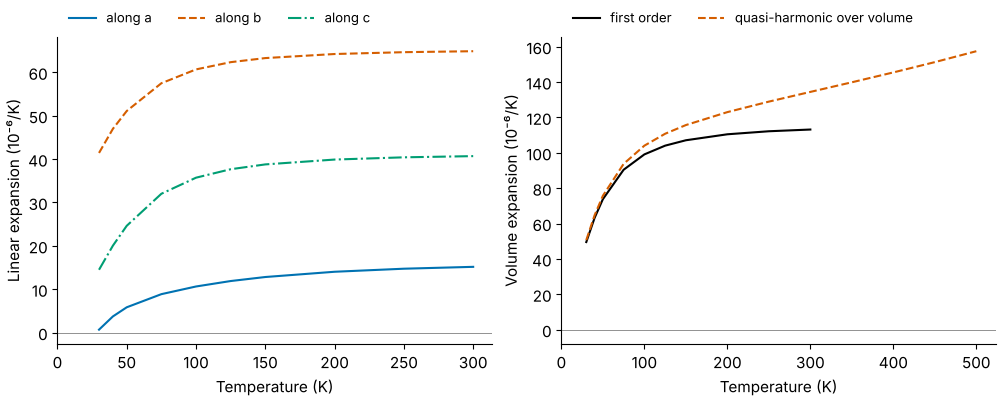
The coefficients of thermal expansion of S13, along the conventional cell's axes to first order (left) and of its volume (right). The first-order curves end before the strain from warming passes 1.7% in the mean or 3% in one direction. The quasi-harmonic curve ends where its least free energy leaves the volumes in the fit, or at 1,000 K.

#### The quasi-harmonic approximation over volume

At each of these volumes the cell's shape and the atoms were relaxed in the static potential, and the phonons were calculated again. Energies are in meV per atom, the static one being measured from the static minimum.

| Change (%) | Volume (Å³/atom) | Static energy | Static pressure (GPa) | Lowest mode (THz) | Mean (THz) | Phonons' free energy at 0 K | 300 K | 600 K | 900 K | In the fit |
| --- | --- | --- | --- | --- | --- | --- | --- | --- | --- | --- |
| −3.5 | 28.247 | 1.79 | 0.588 | 0.08 | 3.813 | 23.66 | −61.75 | −233.91 | −446.01 | no |
| −2.0 | 28.686 | 0.56 | 0.315 | 0.07 | 3.761 | 23.33 | −63.26 | −236.90 | −450.48 | yes |
| −1.0 | 28.978 | 0.14 | 0.152 | 0.07 | 3.728 | 23.12 | −64.28 | −238.91 | −453.48 | yes |
| 0.0 | 29.271 | 0.00 | 0.000 | 0.06 | 3.696 | 22.93 | −65.26 | −240.83 | −456.35 | yes |
| 1.0 | 29.564 | 0.13 | −0.141 | 0.06 | 3.667 | 22.75 | −66.12 | −242.53 | −458.90 | yes |
| 2.0 | 29.856 | 0.51 | −0.271 | 0.06 | 3.638 | 22.57 | −66.99 | −244.23 | −461.44 | yes |
| 3.5 | 30.295 | 1.50 | −0.447 | 0.05 | 3.596 | 22.31 | −68.50 | −247.22 | −465.91 | yes |
| 5.0 | 30.735 | 2.93 | −0.596 | 0.05 | 3.561 | 22.09 | −69.56 | −249.30 | −469.03 | yes |
| 7.0 | 31.320 | 5.42 | −0.759 | 0.03 | 3.512 | 21.78 | −71.47 | −253.06 | −474.64 | yes |
| 9.5 | 32.052 | 9.26 | −0.913 | 0.06i | 3.466 | 21.50 | −73.16 | −256.36 | −479.53 | no |

Modes that are imaginary or under 0.1 THz are left out of the sums, and take their entropy with them. So the fit uses the longest run of volumes round the static one in which a real lowest mode keeps a third of its frequency, the share that is left out changes by under 0.05%, the cell relaxed, and the results lie on smooth curves.

The static energy is fitted by a third-order Birch–Murnaghan curve, which gives the calculated pressures within 0.01 GPa, and the phonons' free energy by a parabola, which misses it at 300 K by at most 0.143 meV per atom. Their sum F is least at the equilibrium volume. There B = V·∂²F/∂V², α = (∂s/∂V)/B with s the entropy, and Cp = Cv + T·V·B·α².

| T (K) | Volume (Å³/atom) | B (GPa) | α volume (10⁻⁶/K) | The same to first order | Cp (J/(K mol of atoms)) |
| --- | --- | --- | --- | --- | --- |
| 0 | 29.4752 | 14.4 | 0.0 | 0.0 | 0.000 |
| 50 | 29.5345 | 14.1 | 75.7 | 73.8 | 13.572 |
| 75 | 29.5977 | 13.8 | 93.7 | 90.4 | 17.088 |
| 100 | 29.6709 | 13.6 | 104.0 | 99.1 | 19.294 |
| 125 | 29.7512 | 13.3 | 110.8 | 104.0 | 20.827 |
| 150 | 29.8355 | 13.1 | 115.7 | 107.1 | 21.941 |
| 200 | 30.0140 | 12.6 | 123.0 | 110.5 | 23.419 |
| 250 | 30.2037 | 12.1 | 128.9 | 112.2 | 24.348 |
| 300 | 30.4032 | 11.5 | 134.4 | 113.1 | 25.006 |
| 350 | 30.6126 | 11.0 | 139.9 | none | 25.524 |
| 400 | 30.8320 | 10.5 | 145.4 | none | 25.966 |
| 450 | 31.0612 | 10.0 | 151.3 | none | 26.369 |
| 500 | 31.3015 | 9.5 | 157.4 | none | 26.754 |

By 600 K the least free energy has left the volumes in the fit, and no value is given.

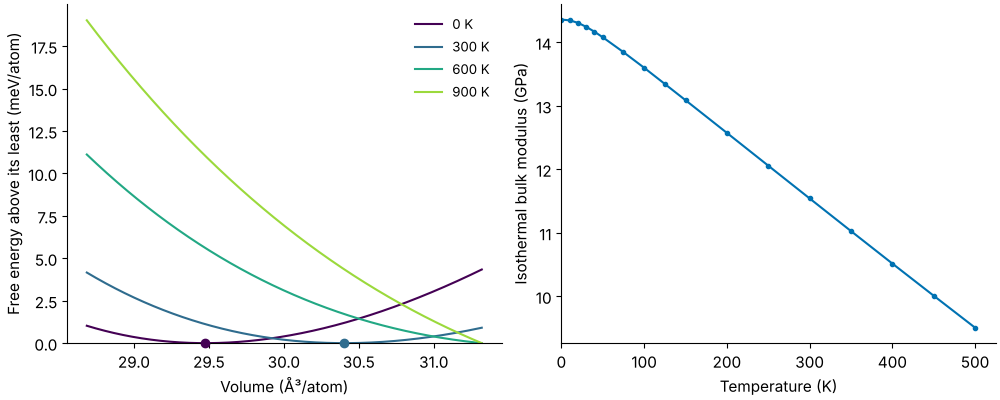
The fitted quasi-harmonic free energy of S13 against volume, each curve measured from its own lowest value, with a dot on each minimum that lies inside the range (left). The bulk modulus is the curvature at the minimum (right).

#### Error bars

The first-order calculation was repeated with a supercell of 135 atoms, a mesh of 6×6×4 and strains of ±1.0%. Its lowest mode is 0.16i THz. At 300 K the two runs give the following.

| Run | α along a (10⁻⁶/K) | along b | along c | α volume | γ = αBV/Cv | Static B (GPa) | Cp (J/(K mol of atoms)) | Entropy (J/(K mol of atoms)) |
| --- | --- | --- | --- | --- | --- | --- | --- | --- |
| Main | 15.16 | 64.86 | 40.68 | 113.15 | 1.23 | 14.64 | 24.94 | 47.12 |
| Repeated | 24.19 | 60.22 | 48.27 | 116.45 | 1.27 | 14.67 | 24.97 | 47.13 |

The fit over volume was repeated without an outer volume.

| Fit | B (GPa) | α volume (10⁻⁶/K) |
| --- | --- | --- |
| All volumes | 11.54 | 134.41 |
| Without the smallest | 11.19 | 138.86 |
| Without the largest | 12.80 | 115.61 |

| Value | Source | Arithmetic | Change |
| --- | --- | --- | --- |
| Volume expansion, first order (10⁻⁶/K) | supercell, mesh and strain | 116.45 − 113.15 | 3.30 |
| Volume expansion, first order (10⁻⁶/K) | the two theories | 134.41 − 113.15 | 21.26 |
| Volume expansion, quasi-harmonic over volume (10⁻⁶/K) | the two theories | 113.15 − 134.41 | −21.26 |
| Volume expansion, quasi-harmonic over volume (10⁻⁶/K) | the fit's range | 115.61 − 134.41 | −18.80 |
| Grüneisen parameter, αBV/Cv | supercell, mesh and strain | 1.27 − 1.23 | 0.04 |
| Grüneisen parameter, αBV/Cv | the two theories | 21.26 × 0.0108, which is BV/Cv in 10⁶ K | 0.23 |
| Cp (J/(K mol of atoms)) | supercell, mesh and strain | 24.97 − 24.94 | 0.03 |
| Cp (J/(K mol of atoms)) | the expansion's bar | 2 × 21.51/136.85 × 1.12, which is Cp − Cv; 136.85 is the sum of the principal expansions without their signs | 0.35 |
| Vibrational entropy (J/(K mol of atoms)) | supercell, mesh and strain | 47.13 − 47.12 | 0.01 |
| Static bulk modulus (GPa) | supercell, mesh and strain | 14.67 − 14.64 | 0.03 |
| Bulk modulus, quasi-harmonic over volume (GPa) | the fit's range | 12.80 − 11.54 | 1.26 |

A value's bar is the root of the sum of the squares of its changes, and at least one in the last place that is printed.

### The polymorph's values

| At 300 K | Value | Error bar | The bar covers |
| --- | --- | --- | --- |
| Volume expansion, first order (10⁻⁶/K) | 113.1 | ±21.5 | supercell, mesh and strain; the two theories |
| Volume expansion, quasi-harmonic over volume (10⁻⁶/K) | 134.4 | ±28.4 | the two theories; the fit's range |
| Grüneisen parameter, αBV/Cv | 1.23 | ±0.23 | supercell, mesh and strain; the two theories |
| Cp (J/(K mol of atoms)) | 24.94 | ±0.35 | supercell, mesh and strain; the expansion's bar |
| Vibrational entropy (J/(K mol of atoms)) | 47.12 | ±0.01 | supercell, mesh and strain |
| Static bulk modulus (GPa) | 14.6 | ±0.1 | supercell, mesh and strain |
| Bulk modulus, quasi-harmonic over volume (GPa) | 11.5 | ±1.3 | the fit's range |
| Cp (J/(g K)) | 0.302 | ±0.004 | supercell, mesh and strain; the expansion's bar |
| Debye temperature of the hot limit, from the mean square frequency (K) | 298 | not calculated | nothing |

The linear expansion of S13 at 300 K, to first order and in 10⁻⁶/K, is:

| Run | Along a | Along b | Along c | Least principal value | Middle | Greatest |
| --- | --- | --- | --- | --- | --- | --- |
| Main | 15.2 | 64.9 | 40.7 | −11.9 | 31.8 | 93.2 |
| Repeated with other settings | 24.2 | 60.2 | 48.3 | 5.5 | 13.6 | 97.3 |

As a test, six supercells were drawn from the harmonic phonons' own distribution of displacements, with zero-point motion. This is the rms force that the harmonic constants miss in them, as a share of the whole, at the first of 100, 300 and 600 K where it passes 40%. A large share need not shift an element's mean frequency much.

| T (K) | All atoms of S13 | Cl | K | Cs | Au | Hg |
| --- | --- | --- | --- | --- | --- | --- |
| 300 | 72% | 71% | 60% | 50% | 36% | 77% |

No bar covers anharmonicity beyond the quasi-harmonic level or the functional's error. In S13 72% of the rms force at 300 K isn't harmonic, so its values at that temperature and above are rough. No separate long-range electric term is added to the phonons, so the splitting of longitudinal from transverse optical modes is missing at Γ and rough near it. Values above room temperature assume that the phase survives.

## Powder patterns and thermal motion of polymorph S13

DFT here is VASP in r²SCAN+rVV10.

The phonons here are calculated in the learned interatomic potential that was used for the structure search.

A powder pattern is how a laboratory would recognise the phase. The lines' places follow from the cell by Bragg's law, λ = 2d sin θ, and their strengths from the structure factor F = Σ f·exp(−2π² g·U·g)·exp(2πi g·r), summed over the atoms. Here g is the reciprocal vector of length 1/d, r an atom's place, U its tensor of mean square displacements, and f its scattering strength. For X-rays f starts at the atomic number and falls with sin θ/λ, and for neutrons it's a fixed length, which doesn't grow with the atomic number. Both come from standard tables for neutral, natural atoms. The wavelength is set to λ = 1.5406 Å (copper Kα₁) throughout.

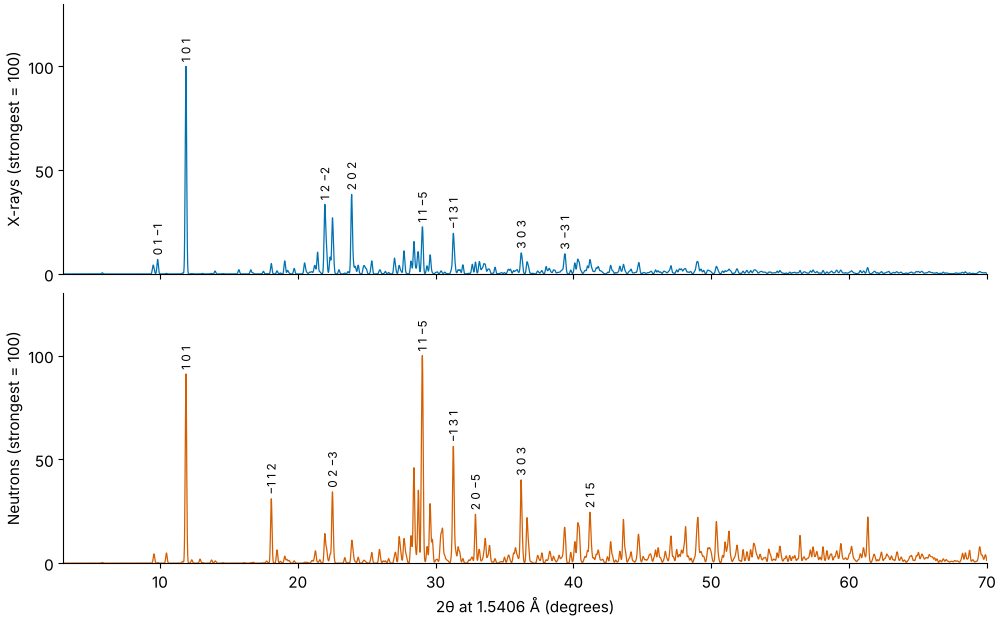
The calculated powder pattern of S13, for X-rays (top) and neutrons (bottom). Lines are given a full width of 0.12°, and some strong peaks are labelled, in the conventional cell of S13, by the reflection that adds the most at their top.

### Polymorph S13

DFT's static cell, in P1, has a = 9.293, b = 9.431 and c = 15.599 Å, with α = 102.7°, β = 97.2° and γ = 94.3°. The thermal strain comes from the learned potential's phonons in twelve strained cells. To first order it is the elastic compliance times Σ E·γ/V, where E is a mode's energy with its zero-point part, γ its Grüneisen tensor and V the volume. At 300 K that gives 0.53%, 1.97% and 1.26% along a, b and c. The cell then has a = 9.342, b = 9.617 and c = 15.794 Å, with α = 103.8°, β = 97.2° and γ = 93.0°, which is 3.6% larger in volume. The fractional coordinates are left as DFT's.

#### Thermal motion

An atom of mass m has U = Σ E·e·e*/(m·ω²), averaged over the mesh's wave vectors and summed over the branches, where E is a mode's energy with its zero-point part and e the atom's part of its eigenvector. These come from the learned potential's harmonic phonons, on a mesh of 8×8×6. A finite mesh misses a little of the longest waves' motion. At 300 K the distinct sites have the following, in Å², with B = 8π²U for the mean.

| Element and Wyckoff letter | x | y | z | Least U | Middle | Greatest | Mean U | B |
| --- | --- | --- | --- | --- | --- | --- | --- | --- |
| Cl a | 0.9156 | 0.6934 | 0.5027 | 0.0274 | 0.0450 | 0.0482 | 0.0402 | 3.18 |
| Cl a | 0.3522 | 0.0266 | 0.0451 | 0.0282 | 0.0312 | 0.0318 | 0.0304 | 2.40 |
| Cl a | 0.1816 | 0.3351 | 0.3133 | 0.0420 | 0.0583 | 0.0681 | 0.0561 | 4.43 |
| Cl a | 0.7554 | 0.2939 | 0.3812 | 0.0293 | 0.0449 | 0.0939 | 0.0560 | 4.43 |
| Cl a | 0.9842 | 0.9144 | 0.1073 | 0.0242 | 0.0364 | 0.0497 | 0.0368 | 2.90 |
| Cl a | 0.4549 | 0.2534 | 0.7018 | 0.0219 | 0.0690 | 0.1572 | 0.0827 | 6.53 |
| Cl a | 0.4509 | 0.0195 | 0.2819 | 0.0295 | 0.0399 | 0.0520 | 0.0405 | 3.19 |
| Cl a | 0.8031 | 0.4417 | 0.8577 | 0.0345 | 0.0562 | 0.0905 | 0.0604 | 4.77 |
| Cl a | 0.2946 | 0.7524 | 0.4239 | 0.0269 | 0.0362 | 0.1175 | 0.0602 | 4.75 |
| Cl a | 0.4485 | 0.7415 | 0.8225 | 0.0445 | 0.0893 | 0.1409 | 0.0915 | 7.23 |
| Cl a | 0.8561 | 0.5384 | 0.2465 | 0.0270 | 0.0415 | 0.0627 | 0.0437 | 3.45 |
| Cl a | 0.8103 | 0.3378 | 0.6177 | 0.0249 | 0.0302 | 0.0367 | 0.0306 | 2.42 |
| Cl a | 0.5381 | 0.6358 | 0.5871 | 0.0261 | 0.0601 | 0.0938 | 0.0600 | 4.74 |
| Cl a | 0.6263 | 0.9595 | 0.5031 | 0.0342 | 0.0405 | 0.0666 | 0.0471 | 3.72 |
| Cl a | 0.0462 | 0.2776 | 0.0368 | 0.0263 | 0.0308 | 0.2070 | 0.0880 | 6.95 |
| Cl a | 0.1300 | 0.0815 | 0.5621 | 0.0293 | 0.0503 | 0.0582 | 0.0460 | 3.63 |
| Cl a | 0.4996 | 0.3978 | 0.2181 | 0.0264 | 0.0311 | 0.1105 | 0.0560 | 4.42 |
| Cl a | 0.0039 | 0.6989 | 0.7460 | 0.0261 | 0.0309 | 0.0544 | 0.0371 | 2.93 |
| Cl a | 0.2361 | 0.6572 | 0.1791 | 0.0270 | 0.0297 | 0.0429 | 0.0332 | 2.62 |
| Cl a | 0.8758 | 0.0286 | 0.7330 | 0.0273 | 0.0464 | 0.0705 | 0.0481 | 3.80 |
| Cl a | 0.4213 | 0.3820 | 0.9660 | 0.0265 | 0.0610 | 0.0889 | 0.0588 | 4.64 |
| Cl a | 0.1511 | 0.6576 | 0.9469 | 0.0256 | 0.0330 | 0.0470 | 0.0352 | 2.78 |
| Cl a | 0.2341 | 0.0329 | 0.8032 | 0.0261 | 0.0374 | 0.0573 | 0.0403 | 3.18 |
| Cl a | 0.9107 | 0.9226 | 0.3330 | 0.0418 | 0.0588 | 0.0643 | 0.0550 | 4.34 |
| Cl a | 0.7162 | 0.1041 | 0.9367 | 0.0250 | 0.0615 | 0.1247 | 0.0704 | 5.56 |
| Cl a | 0.1936 | 0.4647 | 0.5711 | 0.0270 | 0.0372 | 0.0519 | 0.0387 | 3.06 |
| Cl a | 0.6275 | 0.7489 | 0.1002 | 0.0255 | 0.0380 | 0.0696 | 0.0444 | 3.50 |
| K a | 0.9092 | 0.5731 | 0.0595 | 0.0360 | 0.0374 | 0.0512 | 0.0415 | 3.28 |
| K a | 0.5733 | 0.7253 | 0.3104 | 0.0340 | 0.0562 | 0.0722 | 0.0541 | 4.27 |
| K a | 0.0180 | 0.9513 | 0.9198 | 0.0317 | 0.0382 | 0.0558 | 0.0419 | 3.31 |
| K a | 0.2419 | 0.8012 | 0.6264 | 0.0361 | 0.0507 | 0.0608 | 0.0492 | 3.88 |
| Cs a | 0.7209 | 0.1378 | 0.1601 | 0.0270 | 0.0345 | 0.0788 | 0.0468 | 3.69 |
| Cs a | 0.1382 | 0.3667 | 0.7721 | 0.0269 | 0.0349 | 0.0545 | 0.0388 | 3.06 |
| Cs a | 0.4493 | 0.2666 | 0.4793 | 0.0274 | 0.0375 | 0.0914 | 0.0521 | 4.11 |
| Au a | 0.6304 | 0.5953 | 0.8347 | 0.0374 | 0.0573 | 0.0818 | 0.0588 | 4.65 |
| Au a | 0.0509 | 0.1291 | 0.3263 | 0.0292 | 0.0303 | 0.0593 | 0.0396 | 3.13 |
| Hg a | 0.2200 | 0.9571 | 0.1933 | 0.0308 | 0.0350 | 0.0429 | 0.0362 | 2.86 |
| Hg a | 0.3933 | 0.6914 | 0.0179 | 0.0264 | 0.0494 | 0.0697 | 0.0485 | 3.83 |
| Hg a | 0.6846 | 0.1747 | 0.7251 | 0.0301 | 0.0386 | 0.0582 | 0.0423 | 3.34 |
| Hg a | 0.2875 | 0.3416 | 0.1121 | 0.0270 | 0.0376 | 0.1000 | 0.0548 | 4.33 |
| Hg a | 0.8808 | 0.0015 | 0.5261 | 0.0322 | 0.0428 | 0.0492 | 0.0414 | 3.27 |
| Hg a | 0.0745 | 0.6486 | 0.3360 | 0.0259 | 0.0422 | 0.0706 | 0.0463 | 3.65 |
| Hg a | 0.9656 | 0.3952 | 0.4818 | 0.0322 | 0.0378 | 0.0395 | 0.0365 | 2.88 |
| Hg a | 0.4614 | 0.0871 | 0.8968 | 0.0281 | 0.0397 | 0.0842 | 0.0506 | 4.00 |
| Hg a | 0.7680 | 0.6485 | 0.6674 | 0.0290 | 0.0399 | 0.0569 | 0.0420 | 3.31 |

| T (K) | Mean U of Cl | Mean U of K | Mean U of Cs | Mean U of Au | Mean U of Hg |
| --- | --- | --- | --- | --- | --- |
| 0 | 0.0052 | 0.0056 | 0.0031 | 0.0026 | 0.0024 |
| 100 | 0.0180 | 0.0164 | 0.0156 | 0.0166 | 0.0149 |
| 200 | 0.0346 | 0.0314 | 0.0307 | 0.0329 | 0.0296 |
| 300 | 0.0514 | 0.0467 | 0.0459 | 0.0492 | 0.0443 |
| 400 | 0.0683 | 0.0620 | 0.0611 | 0.0656 | 0.0590 |
| 600 | 0.1022 | 0.0928 | 0.0916 | 0.0983 | 0.0885 |
| 900 | 0.1531 | 0.1391 | 0.1373 | 0.1475 | 0.1327 |

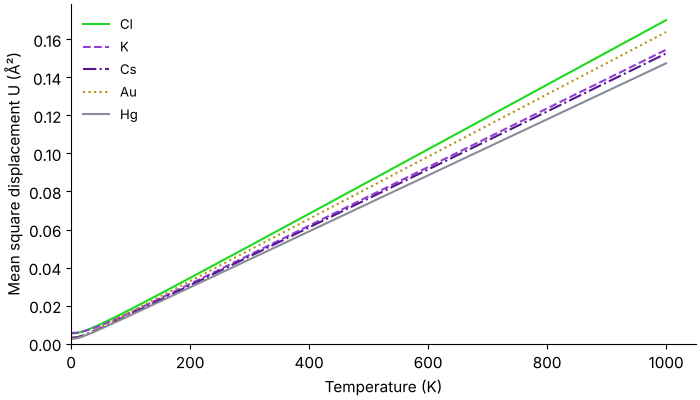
The harmonic mean square displacement along one direction in S13, averaged over directions and over each element's atoms. What remains at 0 K is zero-point motion.

#### The strongest X-ray line, worked through

For 1 0 1, d = 7.4379 Å, so 2θ = 11.89° and sin θ/λ = 0.0672 per Å. Each element's sum is over its atoms in the calculated cell of 45, and holds their phases and thermal factors.

| Element | f (electrons) | Sum, real part | Imaginary part |
| --- | --- | --- | --- |
| Cl | 16.14 | −1.132 | 0.950 |
| K | 17.71 | 3.267 | −1.942 |
| Cs | 52.60 | 2.448 | −1.628 |
| Au | 77.15 | −1.657 | 0.900 |
| Hg | 78.09 | −7.444 | 4.704 |

Adding f times each sum gives |F| = 634.6 electrons. The line's strength is |F|² times the number of equivalent reflections, 2, times the Lorentz and polarisation factor (1 + cos²2θ)/(sin²θ·cos θ) = 183.5. Neutrons have the same form without the factor 1 + cos²2θ.

#### Lines

From 2θ = 3.1° to 70°, 427 distinct reflections reach 1% of the strongest for X-rays or for neutrons. These are the 150 strongest. Reflections that overlap are listed apart.

| h k l | d (Å) | 2θ (°) | Equivalents | X-ray F (electrons) | X-ray strength (strongest = 100) | Neutron F (fm) | Neutron strength (strongest = 100) |
| --- | --- | --- | --- | --- | --- | --- | --- |
| 0 1 0 | 9.3061 | 9.50 | 2 | 93.8 | 3.4 | 3.3 | 0.1 |
| 1 0 0 | 9.2359 | 9.57 | 2 | 69.0 | 1.8 | 19.5 | 4.8 |
| 0 1 −1 | 8.9851 | 9.84 | 2 | 138.5 | 7.0 | 4.8 | 0.3 |
| 1 0 −1 | 8.4384 | 10.48 | 2 | 29.1 | 0.3 | 22.5 | 5.4 |
| 1 0 1 | 7.4379 | 11.89 | 2 | 634.6 | 100.0 | 110.3 | 100.0 |
| −1 1 2 | 4.9019 | 18.08 | 2 | 217.4 | 5.0 | 97.3 | 34.1 |
| 0 2 −1 | 4.7930 | 18.50 | 2 | 121.7 | 1.5 | 45.1 | 7.0 |
| 0 2 0 | 4.6530 | 19.06 | 2 | 257.8 | 6.3 | 33.7 | 3.7 |
| 1 −2 1 | 4.3297 | 20.50 | 2 | 249.6 | 5.1 | 11.7 | 0.4 |
| 1 2 −1 | 4.1825 | 21.23 | 2 | 208.4 | 3.3 | 22.8 | 1.4 |
| 0 2 1 | 4.1696 | 21.29 | 2 | 133.6 | 1.3 | 47.4 | 5.9 |
| −2 1 1 | 4.1411 | 21.44 | 2 | 375.3 | 10.5 | 13.3 | 0.5 |
| 0 1 3 | 4.0465 | 21.95 | 2 | 349.2 | 8.6 | 22.5 | 1.2 |
| 1 2 −2 | 4.0435 | 21.96 | 2 | 529.4 | 19.8 | 74.8 | 13.8 |
| 1 −2 2 | 4.0365 | 22.00 | 2 | 299.4 | 6.3 | 11.9 | 0.3 |
| 1 2 0 | 4.0214 | 22.09 | 2 | 408.7 | 11.7 | 54.3 | 7.2 |
| −1 2 1 | 3.9747 | 22.35 | 2 | 343.1 | 8.0 | 44.3 | 4.7 |
| 0 2 −3 | 3.9456 | 22.52 | 2 | 610.1 | 25.0 | 124.4 | 36.3 |
| 2 1 −2 | 3.9328 | 22.59 | 2 | 262.4 | 4.6 | 37.3 | 3.2 |
| 0 0 4 | 3.7962 | 23.41 | 2 | 81.7 | 0.4 | 36.7 | 2.9 |
| 2 0 2 | 3.7189 | 23.91 | 2 | 784.2 | 36.4 | 62.2 | 8.1 |
| 1 1 −4 | 3.7121 | 23.95 | 2 | 185.5 | 2.0 | 46.4 | 4.5 |
| 2 −1 2 | 3.7029 | 24.01 | 2 | 225.3 | 3.0 | 21.0 | 0.9 |
| 1 0 −4 | 3.6999 | 24.03 | 2 | 199.5 | 2.3 | 39.0 | 3.2 |
| 1 2 1 | 3.6470 | 24.39 | 2 | 273.1 | 4.2 | 39.3 | 3.1 |
| 0 2 2 | 3.5915 | 24.77 | 2 | 235.0 | 3.0 | 24.9 | 1.2 |
| 1 −2 3 | 3.5787 | 24.86 | 2 | 231.7 | 2.9 | 23.4 | 1.1 |
| −1 2 2 | 3.5074 | 25.37 | 2 | 339.2 | 6.0 | 53.2 | 5.3 |
| 1 −1 4 | 3.4346 | 25.92 | 2 | 156.7 | 1.2 | 60.2 | 6.5 |
| −2 1 3 | 3.2980 | 27.01 | 2 | 394.5 | 7.1 | 40.1 | 2.7 |
| −2 2 1 | 3.2875 | 27.10 | 2 | 211.6 | 2.0 | 55.3 | 5.0 |
| 2 2 −1 | 3.2574 | 27.36 | 2 | 299.2 | 4.0 | 89.6 | 13.0 |
| −1 1 4 | 3.2171 | 27.71 | 2 | 460.7 | 9.2 | 83.7 | 11.0 |
| 1 2 2 | 3.2074 | 27.79 | 2 | 145.8 | 0.9 | 53.3 | 4.5 |
| 2 0 −4 | 3.1599 | 28.22 | 2 | 378.3 | 6.0 | 96.1 | 14.1 |
| 2 2 0 | 3.1476 | 28.33 | 2 | 133.2 | 0.7 | 48.5 | 3.5 |
| 2 1 −4 | 3.1367 | 28.43 | 2 | 612.8 | 15.4 | 181.8 | 49.6 |
| 0 1 −5 | 3.1237 | 28.55 | 2 | 242.0 | 2.4 | 60.7 | 5.5 |
| 1 −2 4 | 3.1089 | 28.69 | 2 | 367.1 | 5.4 | 47.0 | 3.3 |
| 0 3 0 | 3.1020 | 28.76 | 2 | 435.8 | 7.6 | 157.2 | 36.3 |
| 1 −3 1 | 3.0770 | 29.00 | 2 | 431.8 | 7.3 | 186.9 | 50.5 |
| 1 1 −5 | 3.0702 | 29.06 | 2 | 677.9 | 18.0 | 232.7 | 77.9 |
| 0 2 3 | 3.0685 | 29.08 | 2 | 151.0 | 0.9 | 54.4 | 4.3 |
| 0 0 5 | 3.0370 | 29.39 | 2 | 261.2 | 2.6 | 55.7 | 4.4 |
| −2 2 2 | 3.0359 | 29.40 | 2 | 171.0 | 1.1 | 55.2 | 4.3 |
| 1 −3 0 | 3.0185 | 29.57 | 2 | 218.7 | 1.8 | 82.3 | 9.4 |
| 1 0 −5 | 3.0142 | 29.61 | 2 | 399.7 | 6.0 | 117.0 | 19.0 |
| 1 −3 2 | 3.0130 | 29.62 | 2 | 220.9 | 1.8 | 62.7 | 5.5 |
| 3 −1 0 | 2.9993 | 29.76 | 2 | 55.6 | 0.1 | 88.4 | 10.8 |
| 2 −2 3 | 2.9441 | 30.34 | 2 | 92.1 | 0.3 | 68.4 | 6.2 |
| 3 0 1 | 2.9375 | 30.41 | 2 | 191.1 | 1.3 | 93.2 | 11.5 |
| 1 1 4 | 2.9276 | 30.51 | 2 | 78.6 | 0.2 | 112.2 | 16.5 |
| 3 1 −1 | 2.9144 | 30.65 | 2 | 123.5 | 0.5 | 52.6 | 3.6 |
| −2 1 4 | 2.8658 | 31.18 | 2 | 132.0 | 0.6 | 53.6 | 3.6 |
| 1 −1 5 | 2.8592 | 31.26 | 2 | 205.5 | 1.4 | 72.6 | 6.6 |
| −1 3 1 | 2.8563 | 31.29 | 2 | 711.2 | 16.9 | 204.5 | 52.4 |
| 1 3 −3 | 2.8508 | 31.35 | 2 | 191.8 | 1.2 | 52.4 | 3.4 |
| 1 −3 3 | 2.8472 | 31.39 | 2 | 140.9 | 0.7 | 50.1 | 3.1 |
| −3 1 2 | 2.8466 | 31.40 | 2 | 330.1 | 3.6 | 19.0 | 0.5 |
| 2 1 3 | 2.8400 | 31.48 | 2 | 96.9 | 0.3 | 63.9 | 5.1 |
| 1 2 −5 | 2.8261 | 31.63 | 2 | 243.8 | 1.9 | 81.6 | 8.2 |
| 1 2 3 | 2.7962 | 31.98 | 2 | 372.1 | 4.4 | 44.7 | 2.4 |
| 3 1 −3 | 2.7386 | 32.67 | 2 | 339.7 | 3.5 | 2.1 | 0.0 |
| 3 0 2 | 2.7221 | 32.88 | 2 | 194.0 | 1.1 | 88.5 | 8.9 |
| 2 0 −5 | 2.7201 | 32.90 | 2 | 397.4 | 4.7 | 124.2 | 17.6 |
| 0 1 5 | 2.6972 | 33.19 | 2 | 400.4 | 4.7 | 67.1 | 5.1 |
| 3 −2 0 | 2.6734 | 33.49 | 2 | 353.5 | 3.6 | 56.5 | 3.5 |
| 1 3 −4 | 2.6641 | 33.61 | 2 | 362.7 | 3.8 | 105.3 | 12.2 |
| 0 3 2 | 2.6513 | 33.78 | 2 | 233.3 | 1.5 | 54.3 | 3.2 |
| −1 2 4 | 2.6418 | 33.91 | 2 | 91.3 | 0.2 | 66.2 | 4.7 |
| 0 1 −6 | 2.6109 | 34.32 | 2 | 344.2 | 3.2 | 47.4 | 2.4 |
| 2 3 −1 | 2.5615 | 35.00 | 2 | 154.5 | 0.6 | 55.8 | 3.2 |
| 2 3 −3 | 2.5153 | 35.67 | 2 | 214.0 | 1.2 | 56.8 | 3.2 |
| −3 2 2 | 2.5066 | 35.79 | 2 | 197.2 | 1.0 | 76.1 | 5.6 |
| 3 0 3 | 2.4793 | 36.20 | 2 | 591.9 | 8.5 | 205.5 | 40.4 |
| 3 2 0 | 2.4733 | 36.29 | 2 | 440.0 | 4.7 | 93.7 | 8.4 |
| −2 2 4 | 2.4510 | 36.64 | 2 | 473.7 | 5.3 | 156.5 | 22.9 |
| 1 3 −5 | 2.4440 | 36.74 | 2 | 301.6 | 2.1 | 96.2 | 8.6 |
| 2 1 −6 | 2.4020 | 37.41 | 2 | 216.1 | 1.1 | 57.6 | 3.0 |
| 3 −2 3 | 2.3829 | 37.72 | 2 | 245.6 | 1.3 | 75.2 | 5.0 |
| 2 −2 5 | 2.3647 | 38.02 | 2 | 397.1 | 3.4 | 40.8 | 1.5 |
| 1 −4 1 | 2.3506 | 38.26 | 2 | 279.2 | 1.7 | 64.4 | 3.6 |
| 3 1 3 | 2.2905 | 39.30 | 2 | 245.8 | 1.2 | 65.8 | 3.6 |
| −4 1 1 | 2.2880 | 39.35 | 2 | 352.5 | 2.5 | 83.6 | 5.7 |
| 4 −1 0 | 2.2866 | 39.37 | 2 | 254.6 | 1.3 | 75.7 | 4.7 |
| 3 −3 1 | 2.2842 | 39.42 | 2 | 540.8 | 5.9 | 97.7 | 7.8 |
| 1 4 −3 | 2.2626 | 39.81 | 2 | 306.0 | 1.8 | 83.8 | 5.7 |
| 0 4 −4 | 2.2463 | 40.11 | 2 | 341.5 | 2.3 | 104.3 | 8.6 |
| 4 −1 1 | 2.2351 | 40.32 | 2 | 470.4 | 4.2 | 133.9 | 14.1 |
| 4 1 −2 | 2.2294 | 40.43 | 2 | 511.1 | 5.0 | 144.2 | 16.3 |
| 2 1 5 | 2.1903 | 41.18 | 2 | 446.9 | 3.7 | 133.9 | 13.6 |
| −2 2 5 | 2.1902 | 41.18 | 2 | 211.7 | 0.8 | 75.6 | 4.3 |
| 2 3 2 | 2.1874 | 41.24 | 2 | 431.7 | 3.4 | 129.2 | 12.6 |
| 1 4 −4 | 2.1838 | 41.31 | 2 | 180.7 | 0.6 | 69.2 | 3.6 |
| 2 2 4 | 2.1595 | 41.80 | 2 | 274.8 | 1.3 | 77.1 | 4.4 |
| 1 −1 7 | 2.1155 | 42.71 | 2 | 376.7 | 2.4 | 91.1 | 5.9 |
| 4 −2 1 | 2.1155 | 42.71 | 2 | 222.8 | 0.8 | 70.6 | 3.5 |
| 4 1 −4 | 2.0846 | 43.37 | 2 | 253.2 | 1.0 | 73.7 | 3.8 |
| 1 4 −5 | 2.0729 | 43.63 | 2 | 462.4 | 3.4 | 177.4 | 21.5 |
| −2 3 4 | 2.0661 | 43.78 | 2 | 235.1 | 0.9 | 88.8 | 5.4 |
| 1 0 7 | 2.0483 | 44.18 | 2 | 348.8 | 1.9 | 84.9 | 4.8 |
| 3 −2 5 | 2.0261 | 44.69 | 2 | 307.0 | 1.4 | 91.2 | 5.5 |
| −3 3 3 | 2.0239 | 44.74 | 2 | 297.2 | 1.3 | 94.5 | 5.8 |
| −3 1 6 | 1.9921 | 45.50 | 2 | 191.3 | 0.5 | 74.0 | 3.5 |
| 0 4 −6 | 1.9728 | 45.97 | 2 | 350.8 | 1.8 | 102.1 | 6.5 |
| 4 2 −4 | 1.9664 | 46.12 | 2 | 249.2 | 0.9 | 74.3 | 3.4 |
| −2 2 6 | 1.9645 | 46.17 | 2 | 219.1 | 0.7 | 93.4 | 5.4 |
| 2 2 5 | 1.9444 | 46.68 | 2 | 194.3 | 0.5 | 76.8 | 3.6 |
| 4 2 1 | 1.9286 | 47.08 | 2 | 499.2 | 3.4 | 145.0 | 12.6 |
| 2 3 −7 | 1.9124 | 47.51 | 2 | 311.9 | 1.3 | 84.6 | 4.2 |
| 4 −3 2 | 1.8884 | 48.15 | 2 | 389.3 | 2.0 | 175.7 | 17.8 |
| 4 0 4 | 1.8595 | 48.95 | 2 | 592.9 | 4.4 | 149.5 | 12.6 |
| 2 3 4 | 1.8567 | 49.02 | 2 | 175.8 | 0.4 | 90.4 | 4.6 |
| 2 2 −8 | 1.8561 | 49.04 | 2 | 307.2 | 1.2 | 76.4 | 3.3 |
| 3 −2 6 | 1.8558 | 49.05 | 2 | 484.9 | 2.9 | 138.8 | 10.8 |
| 3 4 −1 | 1.8315 | 49.74 | 2 | 285.6 | 1.0 | 99.7 | 5.4 |
| 4 −3 3 | 1.8267 | 49.88 | 2 | 223.9 | 0.6 | 90.1 | 4.4 |
| 2 4 2 | 1.8235 | 49.98 | 2 | 262.9 | 0.8 | 86.1 | 4.0 |
| 5 1 −2 | 1.8118 | 50.32 | 2 | 237.7 | 0.7 | 81.2 | 3.5 |
| 5 1 −1 | 1.8101 | 50.37 | 2 | 395.2 | 1.8 | 152.0 | 12.4 |
| 1 0 8 | 1.8095 | 50.39 | 2 | 108.3 | 0.1 | 88.4 | 4.2 |
| 2 −4 6 | 1.7894 | 51.00 | 2 | 308.1 | 1.1 | 121.1 | 7.7 |
| 5 1 −3 | 1.7882 | 51.03 | 2 | 217.8 | 0.5 | 86.7 | 3.9 |
| 2 −5 3 | 1.7829 | 51.20 | 2 | 90.1 | 0.1 | 80.6 | 3.4 |
| 3 3 3 | 1.7796 | 51.30 | 2 | 363.1 | 1.5 | 166.1 | 14.3 |
| 3 4 −5 | 1.7621 | 51.84 | 2 | 281.0 | 0.9 | 79.0 | 3.2 |
| 4 −1 5 | 1.7608 | 51.88 | 2 | 210.2 | 0.5 | 80.2 | 3.3 |
| 4 −3 4 | 1.7471 | 52.32 | 2 | 180.3 | 0.3 | 101.1 | 5.1 |
| −5 2 2 | 1.7387 | 52.60 | 2 | 279.3 | 0.8 | 91.7 | 4.2 |
| −2 3 6 | 1.7305 | 52.86 | 2 | 229.0 | 0.5 | 85.8 | 3.6 |
| 2 −1 8 | 1.7243 | 53.07 | 2 | 295.7 | 0.9 | 117.2 | 6.8 |
| 1 2 7 | 1.7215 | 53.16 | 2 | 159.7 | 0.3 | 91.6 | 4.1 |
| 5 2 −2 | 1.7097 | 53.56 | 2 | 245.1 | 0.6 | 83.2 | 3.4 |
| −5 2 3 | 1.6918 | 54.17 | 2 | 255.9 | 0.6 | 115.2 | 6.3 |
| 2 0 8 | 1.6743 | 54.78 | 2 | 310.7 | 0.9 | 100.0 | 4.7 |
| 4 4 −2 | 1.6287 | 56.45 | 2 | 406.1 | 1.5 | 172.0 | 13.2 |
| 3 1 −9 | 1.6047 | 57.37 | 2 | 276.5 | 0.7 | 105.6 | 4.8 |
| 3 2 −9 | 1.5864 | 58.10 | 2 | 277.8 | 0.6 | 120.6 | 6.2 |
| 5 3 −4 | 1.5550 | 59.39 | 2 | 312.9 | 0.8 | 107.2 | 4.7 |
| 2 −4 8 | 1.5545 | 59.41 | 2 | 262.8 | 0.6 | 89.7 | 3.3 |
| 1 3 7 | 1.5401 | 60.02 | 2 | 243.6 | 0.5 | 88.0 | 3.1 |
| 3 −4 7 | 1.5364 | 60.18 | 2 | 221.0 | 0.4 | 99.1 | 4.0 |
| −6 1 3 | 1.5161 | 61.07 | 2 | 306.2 | 0.7 | 93.5 | 3.5 |
| 5 −4 0 | 1.5100 | 61.34 | 2 | 210.0 | 0.3 | 93.6 | 3.4 |
| −1 6 1 | 1.5094 | 61.37 | 2 | 347.7 | 0.9 | 145.6 | 8.3 |
| 2 −6 0 | 1.5092 | 61.38 | 2 | 311.5 | 0.7 | 132.0 | 6.8 |
| 2 2 8 | 1.4638 | 63.50 | 2 | 283.8 | 0.6 | 92.5 | 3.2 |
| −4 2 8 | 1.4329 | 65.04 | 2 | 313.4 | 0.6 | 103.0 | 3.8 |
| −3 5 5 | 1.3732 | 68.25 | 2 | 306.8 | 0.6 | 118.1 | 4.7 |
| 0 7 −4 | 1.3643 | 68.75 | 2 | 260.8 | 0.4 | 129.9 | 5.6 |

### Limits

As a test, six supercells were drawn from the harmonic phonons' own distribution of displacements, with zero-point motion. This is the rms force that the harmonic constants miss in them, as a share of the whole, at the first of 100, 300 and 600 K where it passes 40%. A large share need not shift an element's mean frequency much.

| T (K) | All atoms of S13 | Cl | K | Cs | Au | Hg |
| --- | --- | --- | --- | --- | --- | --- |
| 300 | 72% | 71% | 60% | 50% | 36% | 77% |

Texture, absorption, anomalous scattering and diffuse scattering are left out. Neutrons are strongly absorbed by natural Hg, and that absorption is left out. In S13 72% of the rms force at 300 K isn't harmonic, so its values at that temperature and above are rough. No separate long-range electric term is added to the phonons, so the splitting of longitudinal from transverse optical modes is missing at Γ and rough near it.
